# Simulated properties of KAsPo3, polymorph S7

The nominal charges in KAsPo3 are K +1, As +5 and Po -2. A structure search gave the polymorphs and their orderings their names. PET-MAD and PET-OMat are open learned potentials, and are named wherever they're used. These logs supplement a report on the compound, whose other calculations supply the inputs that aren't derived here.

S7, an ordered state, as relaxed in r²SCAN+rVV10 with no U, in fractional coordinates:
P1; a 6.450, b 7.064, c 9.661, α 103.3, β 99.1, γ 114.0
K 0.083 0.034 0.759
K 0.903 0.912 0.207
Po 0.483 0.874 0.621
Po 0.502 0.070 0.349
Po 0.480 0.597 0.852
Po 0.060 0.442 0.163
Po 0.924 0.504 0.807
Po 0.504 0.347 0.118
As 0.164 0.453 0.459
As 0.820 0.491 0.510
K has 6 Po at 3.48–3.80 Å; As has 2 Po at 2.71–2.82 Å; As–As contacts of 2.45 Å.
By those neighbours, the K polyhedra share corners and edges with one another and form sheets; no two As share an anion. All the bonds between cations and anions together form a three-dimensional network.

A calculation below may use another cell or other axes, or relax the structure again.

## Thermal conductivity of the lattice of polymorph S7

The potential here is PET-MAD (pet-mad-s v1.6.0), an open one that learned r²SCAN and covers these elements. It has no spin–orbit coupling, and no bar covers that. Po is given a mass of 208.98, and the heat and damage of radioactive decay are left out.

Phonons carry heat in two ways. Each mode travels as a particle until it is scattered, which gives κ = Σ c·v·v·τ/V from its heat capacity c, group velocity v and lifetime τ. Where branches lie closer together than their widths, heat also passes between them like a wave. That second part, the coherence, comes from the terms of the Green–Kubo formula that join two different branches at one wave vector, each weighted by a Lorentzian of their difference in frequency with the sum of their widths. It is negligible in simple crystals, but its share grows with temperature, and it can dominate in large or soft cells. Both need the modes' widths, and so the cubic part of the energy.

### Polymorph S7

The structure (10 atoms in the primitive cell) is at rest in the potential, and its harmonic constants come from a supercell of 120 atoms.

#### How anharmonic it is

Six supercells were drawn at each temperature from the harmonic phonons' own distribution of displacements, with zero-point motion and without modes under 0.3 THz. The measure is the rms of the force that the harmonic constants miss, over the rms of the whole force. Perturbation theory is taken here to be rough where that passes 0.4.

| T (K) | All atoms | K | As | Po |
| --- | --- | --- | --- | --- |
| 100 | 0.238 | 0.256 | 0.165 | 0.277 |
| 300 | 0.414 | 0.423 | 0.264 | 0.475 |
| 600 | 0.599 | 0.648 | 0.369 | 0.650 |

#### Third-order force constants

Each atom of the primitive cell was moved by ±0.03 Å along each axis, together with each atom within 6.76 Å of it, in a supercell of 80 atoms. That took 11,448 supercells. From the force F on a third atom, Φ = −[F(+,+) − F(+,−) − F(−,+) + F(−,−)]/(4h²), where h is the step. The constants were kept for the 5,206 ordered sets of three atoms, the first in the primitive cell, that all lie within that range of one another. They should not depend on the order of the three, and averaging over the orders changed them by 0.44%. They should also sum to zero over any one atom, since moving the whole crystal costs nothing. The cut-off breaks that rule slightly, and restoring it changed them by 2.76%.

#### Widths

A mode decays into two others, or merges with one, at a rate given by the golden rule, and its width is that rate over 2π. The sum runs over a mesh of 1056 wave vectors, of which 530 are distinct, with tetrahedra for the conservation of energy. Natural isotopes add a width that doesn't depend on temperature. Widths here are full widths in THz, and a lifetime is τ = 1/(2π × width). These are the optical modes at Γ. The rule fails for a mode that is wider than its frequency, and overstates the isotopes' width in a flat branch. No separate long-range electric term is added to the phonons, so the splitting of longitudinal from transverse optical modes is missing at Γ and rough near it.

| Mode | THz | Width at 100 K | 300 K | 600 K | From isotopes | Lifetime at 300 K (ps) |
| --- | --- | --- | --- | --- | --- | --- |
| 4 | 0.76 | 0.0641 | 0.1935 | 0.3873 | 0.0000 | 0.822 |
| 5 | 0.81 | 0.0595 | 0.1824 | 0.3655 | 0.0000 | 0.873 |
| 6 | 0.89 | 0.3444 | overdamped | overdamped | 0.0000 | overdamped |
| 7 | 1.09 | 0.0943 | 0.2878 | 0.5766 | 0.0000 | 0.553 |
| 8 | 1.15 | 0.0513 | 0.1555 | 0.3112 | 0.0000 | 1.02 |
| 9 | 1.23 | 0.0592 | 0.1799 | 0.3603 | 0.0000 | 0.884 |
| 10 | 1.44 | 0.0643 | 0.1942 | 0.3887 | 0.0000 | 0.819 |
| 11 | 1.61 | 0.0595 | 0.1801 | 0.3607 | 0.0000 | 0.884 |
| 12 | 1.76 | 0.0839 | 0.2519 | 0.5039 | 0.0000 | 0.632 |
| 13 | 1.79 | 0.0773 | 0.2337 | 0.4677 | 0.0000 | 0.681 |
| 14 | 1.87 | 0.1459 | 0.4367 | 0.8733 | 0.0001 | 0.364 |
| 15 | 1.90 | 0.1316 | 0.3960 | 0.7923 | 0.0000 | 0.402 |
| 16 | 1.95 | 0.0620 | 0.1861 | 0.3722 | 0.0000 | 0.855 |
| 17 | 2.04 | 0.1262 | 0.3802 | 0.7607 | 0.0003 | 0.418 |
| 18 | 2.09 | 0.0698 | 0.2082 | 0.4161 | 0.0001 | 0.764 |
| 19 | 2.17 | 0.0795 | 0.2371 | 0.4740 | 0.0000 | 0.671 |
| 20 | 2.38 | 0.1807 | 0.5449 | 1.0906 | 0.0006 | 0.292 |
| 21 | 2.56 | 0.0614 | 0.1822 | 0.3639 | 0.0000 | 0.874 |
| 22 | 3.21 | 0.1106 | 0.3254 | 0.6497 | 0.0009 | 0.488 |
| 23 | 3.29 | 0.1105 | 0.3245 | 0.6477 | 0.0005 | 0.490 |
| 24 | 3.53 | 0.1237 | 0.3593 | 0.7164 | 0.0248 | 0.414 |
| 25 | 3.58 | 0.1378 | 0.3988 | 0.7948 | 0.0286 | 0.372 |
| 26 | 4.14 | 0.0309 | 0.0907 | 0.1811 | 0.0000 | 1.75 |
| 27 | 4.24 | 0.0297 | 0.0865 | 0.1725 | 0.0000 | 1.84 |
| 28 | 4.99 | 0.0228 | 0.0692 | 0.1387 | 0.0000 | 2.30 |
| 29 | 5.15 | 0.0159 | 0.0482 | 0.0965 | 0.0000 | 3.30 |
| 30 | 6.72 | 0.0274 | 0.0740 | 0.1464 | 0.0000 | 2.15 |

Over the whole mesh at 300 K, with the branches numbered by frequency and the means weighted by heat capacity:

| Branch | Mean THz | Heat capacity (kJ/(m³ K)) | Mean speed (km/s) | Mean width (THz) | Particle conductivity (mW/(m K)) |
| --- | --- | --- | --- | --- | --- |
| 1 | 0.39 | 29.9 | 1.298 | 0.3107 | 24.7 |
| 2 | 0.57 | 35.0 | 1.058 | 0.3119 | 21.3 |
| 3 | 0.73 | 35.0 | 0.848 | 0.3035 | 10.3 |
| 4 | 0.88 | 35.0 | 0.661 | 0.2994 | 4.8 |
| 5 | 0.98 | 35.0 | 0.643 | 0.2898 | 4.6 |
| 6 | 1.07 | 35.0 | 0.652 | 0.2791 | 4.0 |
| 7 | 1.17 | 35.0 | 0.587 | 0.2718 | 3.3 |
| 8 | 1.26 | 35.0 | 0.567 | 0.2580 | 3.1 |
| 9 | 1.35 | 35.0 | 0.525 | 0.2712 | 2.5 |
| 10 | 1.43 | 35.0 | 0.526 | 0.2496 | 2.6 |
| 11 | 1.52 | 34.9 | 0.536 | 0.2533 | 2.6 |
| 12 | 1.60 | 34.9 | 0.546 | 0.2516 | 2.9 |
| 13 | 1.69 | 34.9 | 0.515 | 0.2243 | 2.7 |
| 14 | 1.76 | 34.9 | 0.429 | 0.2258 | 1.9 |
| 15 | 1.82 | 34.9 | 0.422 | 0.2159 | 1.8 |
| 16 | 1.89 | 34.8 | 0.417 | 0.2248 | 1.8 |
| 17 | 1.99 | 34.8 | 0.287 | 0.2325 | 0.9 |
| 18 | 2.07 | 34.8 | 0.240 | 0.2586 | 0.5 |
| 19 | 2.13 | 34.8 | 0.246 | 0.2967 | 0.5 |
| 20 | 2.28 | 34.7 | 0.330 | 0.4299 | 0.5 |
| 21 | 2.41 | 34.7 | 0.461 | 0.2471 | 2.1 |
| 22 | 3.10 | 34.4 | 0.246 | 0.3356 | 0.4 |
| 23 | 3.19 | 34.4 | 0.222 | 0.3142 | 0.3 |
| 24 | 3.53 | 34.2 | 0.098 | 0.3545 | 0.1 |
| 25 | 3.57 | 34.2 | 0.075 | 0.3897 | 0.0 |
| 26 | 4.09 | 33.9 | 0.240 | 0.0937 | 1.4 |
| 27 | 4.33 | 33.7 | 0.233 | 0.0698 | 1.7 |
| 28 | 5.03 | 33.3 | 0.107 | 0.0664 | 0.4 |
| 29 | 5.12 | 33.2 | 0.071 | 0.0558 | 0.2 |
| 30 | 6.75 | 31.9 | 0.094 | 0.0845 | 0.2 |

The heat capacity comes to 1.03 MJ/(m³ K), and the last column to 0.104 W/(m K). The mean mode moves at 0.44 km/s and has a width of 0.25 THz, against a mean spacing between branches of 6.79/30 = 0.23 THz. Weighted by the particle conductivity, the median speed is 1.19 km/s, the median lifetime 0.86 ps and the median mean free path 1.0 nm.

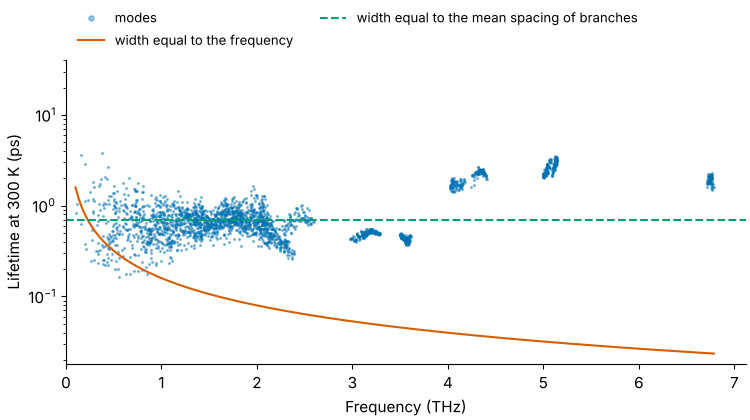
The lifetimes at 300 K of 2,500 modes of S7, picked at random from the mesh's distinct wave vectors. Modes below the dashed line overlap their neighbours, as do some above it where branches crowd. Below the solid line a mode would hardly oscillate, and 41 of those drawn lie there.

#### The conductivity

Conductivities are in W/(m K). x, y and z are the Cartesian axes in which the conventional cell's unit vectors are a = (1.000, −0.001, −0.020), b = (−0.382, 0.924, 0.037), c = (−0.198, −0.306, 0.931).

| T (K) | xx | yy | zz | yz | xz | xy | Mean as particles | Mean between branches | Mean in total | Width ÷ frequency, capped at 100%, mean by heat capacity |
| --- | --- | --- | --- | --- | --- | --- | --- | --- | --- | --- |
| 50 | 0.721 | 0.769 | 0.525 | −0.312 | −0.008 | 0.103 | 0.591 | 0.081 | 0.672 | 3.7% |
| 100 | 0.434 | 0.473 | 0.342 | −0.176 | −0.003 | 0.074 | 0.307 | 0.109 | 0.416 | 6.5% |
| 150 | 0.336 | 0.367 | 0.275 | −0.130 | −0.001 | 0.059 | 0.207 | 0.119 | 0.326 | 9.4% |
| 200 | 0.287 | 0.313 | 0.240 | −0.105 | 0.000 | 0.051 | 0.156 | 0.124 | 0.280 | 12.2% |
| 300 | 0.236 | 0.255 | 0.202 | −0.078 | 0.001 | 0.043 | 0.104 | 0.127 | 0.231 | 17.5% |
| 400 | 0.210 | 0.224 | 0.182 | −0.063 | 0.001 | 0.038 | 0.078 | 0.127 | 0.205 | 22.6% |
| 500 | 0.193 | 0.204 | 0.169 | −0.053 | 0.002 | 0.035 | 0.063 | 0.126 | 0.189 | 27.4% |
| 600 | 0.181 | 0.190 | 0.159 | −0.045 | 0.002 | 0.032 | 0.052 | 0.124 | 0.177 | 32.0% |
| 750 | 0.167 | 0.175 | 0.148 | −0.036 | 0.002 | 0.030 | 0.042 | 0.122 | 0.164 | 38.4% |
| 900 | 0.157 | 0.164 | 0.141 | −0.030 | 0.003 | 0.028 | 0.035 | 0.119 | 0.154 | 44.3% |

At 300 K the principal values are 0.139, 0.230 and 0.325, and the terms between branches give 55% of the mean. From 300 to 600 K the mean goes as T to the power −0.39, where particles with a classical heat capacity would give −1. The value at 50 K hangs on few modes, and is the least sure.

With the heat capacity C, the mean conductivity gives the diffusivity κ/C, which sets how fast a change of temperature spreads, and the effusivity √(κC), which sets how much heat a surface takes up.

| T (K) | κ (W/(m K)) | C (MJ/(m³ K)) | Diffusivity (mm²/s) | Effusivity (W √s/(m² K)) |
| --- | --- | --- | --- | --- |
| 100 | 0.416 | 0.922 | 0.452 | 620 |
| 300 | 0.231 | 1.03 | 0.224 | 490 |
| 600 | 0.177 | 1.04 | 0.169 | 430 |

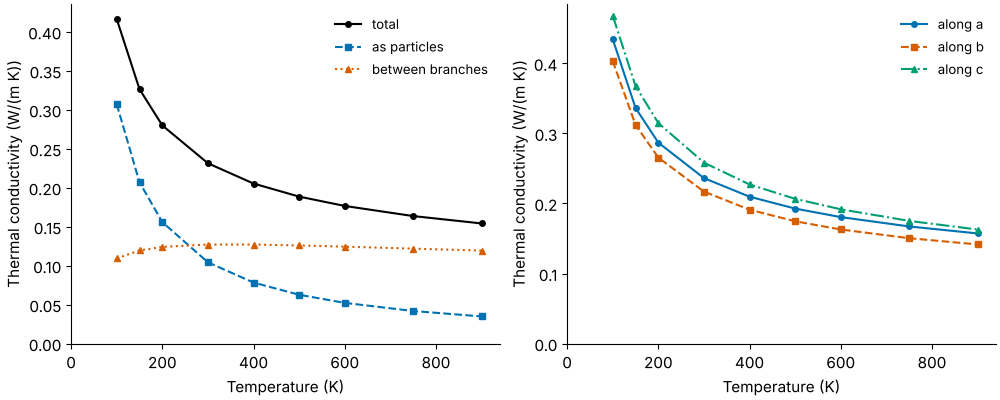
The lattice's thermal conductivity of S7, from the first run (on a mesh, with Lorentzian lines), as the mean over directions with its two parts (left), and in total along the conventional cell's axes (right).

#### Which phonons carry it

| Frequency (THz) | Particle conductivity at 300 K (mW/(m K)) |
| --- | --- |
| 0.00 to 0.34 | 24.3 |
| 0.34 to 0.68 | 26.1 |
| 0.68 to 1.02 | 15.0 |
| 1.02 to 1.36 | 12.6 |
| 1.36 to 1.70 | 10.8 |
| 1.70 to 2.04 | 7.2 |
| 2.04 to 2.38 | 2.1 |
| 2.38 to 2.72 | 1.5 |
| 2.72 to 3.06 | 0.1 |
| 3.06 to 3.40 | 0.6 |
| 3.40 to 3.74 | 0.1 |
| 3.74 to 4.08 | 0.4 |
| 4.08 to 4.42 | 2.7 |
| 4.42 to 4.76 | 0.0 |
| 4.76 to 5.10 | 0.4 |
| 5.10 to 5.44 | 0.2 |
| 5.44 to 5.78 | 0.0 |
| 5.78 to 6.12 | 0.0 |
| 6.12 to 6.45 | 0.0 |
| 6.45 to 6.79 | 0.2 |

| Mean free path up to (nm) | Share of the particle conductivity |
| --- | --- |
| 0.12 | 0.8% |
| 0.24 | 5.5% |
| 0.48 | 23.4% |
| 0.96 | 48.1% |
| 1.9 | 63.0% |
| 3.9 | 78.9% |
| 7.7 | 92.5% |
| 15 | 99.0% |

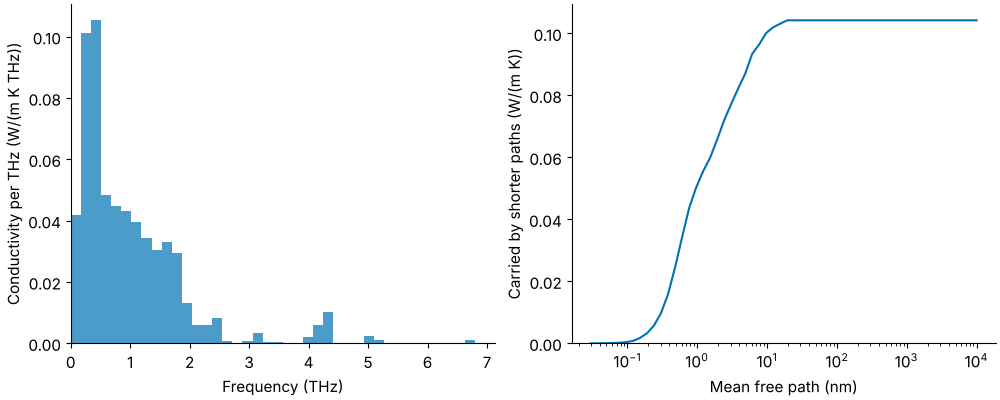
Which phonons of S7 carry the particle part of the conductivity at 300 K, by frequency (left) and accumulated over mean free path (right). Half of it comes from under 0.7 THz, and half from paths shorter than 1.0 nm.

Walls a distance L apart add a rate of about v/L to each mode. This is the mean conductivity with them, taking the terms between branches as unchanged, beside that of an isotopically pure crystal.

| T (K) | Large crystal | L = 10 nm | L = 30 nm | L = 100 nm | L = 1,000 nm | No isotopes |
| --- | --- | --- | --- | --- | --- | --- |
| 100 | 0.416 | 0.317 | 0.365 | 0.396 | 0.414 | 0.417 |
| 300 | 0.231 | 0.215 | 0.224 | 0.229 | 0.231 | 0.231 |
| 600 | 0.177 | 0.172 | 0.175 | 0.176 | 0.177 | 0.177 |

#### Convergence

At 300 K, as means over directions in W/(m K):

| Run | Wave vectors | Range of the constants (Å) | As particles | Between branches | Total |
| --- | --- | --- | --- | --- | --- |
| Main | 1056 | 6.76 | 0.104 | 0.127 | 0.231 |
| Coarser mesh | 360 | 6.76 | 0.103 | 0.126 | 0.229 |
| Coarser mesh and shorter range | 360 | 5.54 | 0.262 | 0.119 | 0.381 |

The potential was tested against r²SCAN+rVV10 in a cell of 20 atoms of S7, at rest and with every atom moved at random by about 0.06 Å along each axis, one way and then the opposite way. The part of the forces that changes sign is harmonic, and the part that keeps its sign is anharmonic.

| Part | DFT's rms force (eV/Å) | The potential's over DFT's, by least squares | Rms miss |
| --- | --- | --- | --- |
| Harmonic | 0.3148 | 0.90 | 13% |
| Anharmonic | 0.0534 | 0.84 | 21% |

The runs' differences give an error bar on the mean at 300 K. Where the finer mesh gives more, what a mesh misses is taken to go as its spacing. The particle part goes as the harmonic constants to the power 3.5, over the square of the cubic ones, and the coherence roughly as the root of the harmonic ones. Scaling each set to match DFT's forces gives the last two rows.

| Source | Arithmetic | Change (W/(m K)) |
| --- | --- | --- |
| Mesh, carried on to an endless one | (0.231 − 0.229)/(∛(1056/360) − 1) | 0.005 |
| Range of the constants | 0.381 − 0.229 | 0.152 |
| The potential against DFT, in the particle part | 0.104 × (0.84²/0.90^3.5 − 1) | 0.002 |
| The potential against DFT, in the coherence | 0.127 × (1/√0.90 − 1) | 0.007 |

The root of the sum of their squares is 0.152 W/(m K).

A finite mesh misses the longest sound waves, and relaxation times treat collisions that keep the crystal momentum as if they resisted the flow. Both tend to make the value too low, and leaving out four-phonon scattering and defects makes it too high.

### The polymorph's values

At 300 K the mean is 0.23 ± 0.15 W/(m K). That bar is the mean's alone, and covers the mesh and the range of the third-order constants, and the potential's difference from DFT. It doesn't cover the harmonic supercell's size, four-phonon scattering, the shift of frequencies with temperature or defects, which may matter more.

At 300 K S7 conducts 0.236, 0.217 and 0.258 W/(m K) along its conventional axes a, b and c. Half of its particle part comes from mean free paths under 1.0 nm, and grains of 30 nm would bring the mean down to 0.224 W/(m K).

In S7 a shorter range for the third-order constants changes the value by 66%, so it isn't converged in that range. In S7 the modes' widths at 300 K average 18% of their frequencies, counting none as over 100%, and modes wider than their frequency hold 1.7% of the heat capacity. The theory takes the widths to be small, so the value is far rougher than its bar. This is the lattice's part alone. If it is a metal, as in the DFT that relaxed it, the electrons carry heat too and scatter the phonons, and both are left out. With the force constants interpolated between the supercell's own wave vectors, S7 has imaginary modes down to 0.47i THz, which are left out of any sum that meets them. At q = (1/2, 0, 0) in the conventional cell's reciprocal axes, interpolation gives 0.47i THz, and a supercell that holds that wave vector gives 0.14 THz. So that mode is an artefact of the interpolation. False softness tends to overstate the atoms' thermal motion, and makes other values that hang on the lowest modes less sure. In S7 41% of the rms force at 300 K isn't harmonic, so its values at that temperature and above are rough. No separate long-range electric term is added to the phonons, so the splitting of longitudinal from transverse optical modes is missing at Γ and rough near it. The values are for a perfect crystal, and assume that the phase survives at each temperature.

The terms between branches here have Lorentzian lines, which overstate the pairs of modes that lie far apart in frequency. A rough test took the modes as damped oscillators instead, with 16 wave vectors, a small supercell and the widths found before. At 300 K it lowers the mean conductivity of S7 by 7%, or 12% in the worst direction. So the values with Lorentzians are probably too high by about that much, which their bars don't cover.

## Powder patterns and thermal motion of polymorph S7

DFT here is VASP in r²SCAN+rVV10.

The potential here is PET-MAD (pet-mad-s v1.6.0), an open one that learned r²SCAN and covers these elements. It has no spin–orbit coupling, and no bar covers that. Po is given a mass of 208.98, and the heat and damage of radioactive decay are left out.

A powder pattern is how a laboratory would recognise the phase. The lines' places follow from the cell by Bragg's law, λ = 2d sin θ, and their strengths from the structure factor F = Σ f·exp(−2π² g·U·g)·exp(2πi g·r), summed over the atoms. Here g is the reciprocal vector of length 1/d, r an atom's place, U its tensor of mean square displacements, and f its scattering strength. For X-rays f starts at the atomic number and falls with sin θ/λ, and for neutrons it's a fixed length, which doesn't grow with the atomic number. Both come from standard tables for neutral, natural atoms. The wavelength is set to λ = 1.5406 Å (copper Kα₁) throughout.

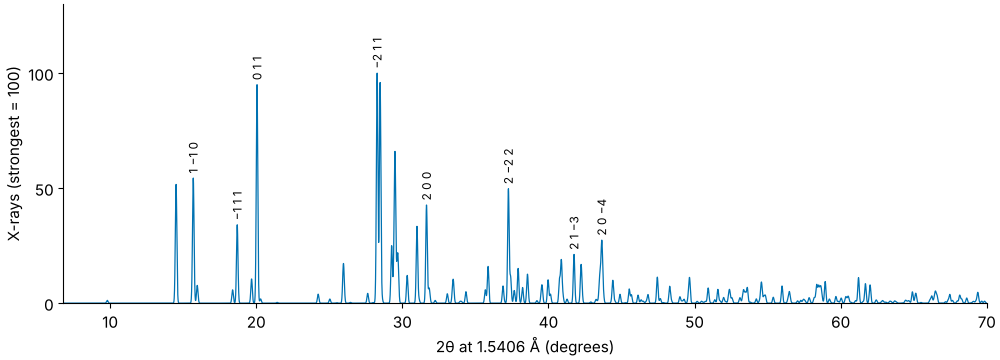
The calculated powder pattern of S7, for X-rays. Lines are given a full width of 0.12°, and some strong peaks are labelled, in the conventional cell of S7, by the reflection that adds the most at their top.

### Polymorph S7

DFT's static cell, in P1, has a = 6.450, b = 7.064 and c = 9.661 Å, with α = 103.3°, β = 99.1° and γ = 114.0°. No thermal expansion could be calculated for it, so that cell is used, and a warm sample's lines would shift.

#### Thermal motion

An atom of mass m has U = Σ E·e·e*/(m·ω²), averaged over the mesh's wave vectors and summed over the branches, where E is a mode's energy with its zero-point part and e the atom's part of its eigenvector. These come from PET-MAD's harmonic phonons, on a mesh of 14×12×8. A finite mesh misses a little of the longest waves' motion. At 300 K the distinct sites have the following, in Å², with B = 8π²U for the mean.

| Element and Wyckoff letter | x | y | z | Least U | Middle | Greatest | Mean U | B |
| --- | --- | --- | --- | --- | --- | --- | --- | --- |
| K a | 0.0827 | 0.0340 | 0.7590 | 0.0349 | 0.0497 | 0.1466 | 0.0771 | 6.08 |
| K a | 0.9033 | 0.9117 | 0.2070 | 0.0349 | 0.0472 | 0.1427 | 0.0749 | 5.91 |
| As a | 0.1644 | 0.4531 | 0.4594 | 0.0202 | 0.0277 | 0.0410 | 0.0296 | 2.34 |
| As a | 0.8199 | 0.4909 | 0.5098 | 0.0203 | 0.0279 | 0.0423 | 0.0302 | 2.38 |
| Po a | 0.4829 | 0.8742 | 0.6208 | 0.0286 | 0.0348 | 0.0441 | 0.0359 | 2.83 |
| Po a | 0.5020 | 0.0700 | 0.3486 | 0.0281 | 0.0362 | 0.0443 | 0.0362 | 2.86 |
| Po a | 0.4798 | 0.5974 | 0.8519 | 0.0251 | 0.0338 | 0.0388 | 0.0326 | 2.57 |
| Po a | 0.0596 | 0.4420 | 0.1626 | 0.0192 | 0.0292 | 0.0448 | 0.0311 | 2.45 |
| Po a | 0.9243 | 0.5035 | 0.8068 | 0.0194 | 0.0306 | 0.0525 | 0.0342 | 2.70 |
| Po a | 0.5035 | 0.3472 | 0.1178 | 0.0260 | 0.0337 | 0.0401 | 0.0333 | 2.63 |

| T (K) | Mean U of K | Mean U of As | Mean U of Po |
| --- | --- | --- | --- |
| 0 | 0.0065 | 0.0026 | 0.0020 |
| 100 | 0.0262 | 0.0104 | 0.0115 |
| 200 | 0.0509 | 0.0201 | 0.0226 |
| 300 | 0.0760 | 0.0299 | 0.0338 |
| 400 | 0.1011 | 0.0398 | 0.0451 |
| 600 | 0.1515 | 0.0595 | 0.0676 |
| 900 | 0.2270 | 0.0892 | 0.1014 |

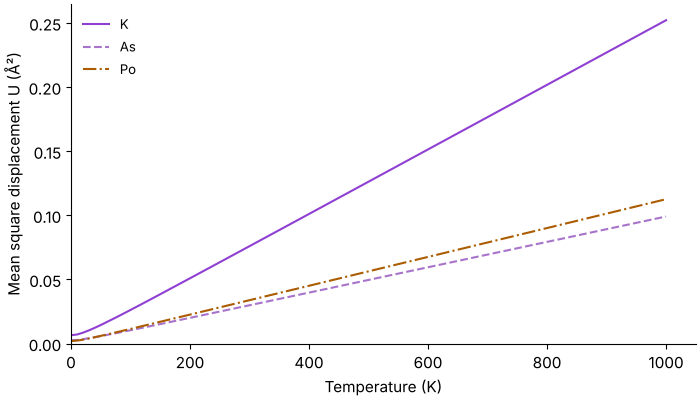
The harmonic mean square displacement along one direction in S7, averaged over directions and over each element's atoms. What remains at 0 K is zero-point motion.

#### The strongest X-ray line, worked through

For −2 1 1, d = 3.1538 Å, so 2θ = 28.27° and sin θ/λ = 0.1585 per Å. Each element's sum is over its atoms in the calculated cell of 10, and holds their phases and thermal factors.

| Element | f (electrons) | Sum, real part | Imaginary part |
| --- | --- | --- | --- |
| K | 14.99 | −0.953 | 0.189 |
| As | 27.93 | −1.413 | 0.247 |
| Po | 74.37 | −5.408 | 0.921 |

Adding f times each sum gives |F| = 462.6 electrons. The line's strength is |F|² times the number of equivalent reflections, 2, times the Lorentz and polarisation factor (1 + cos²2θ)/(sin²θ·cos θ) = 30.7.

#### Lines

From 2θ = 3.1° to 70°, 155 distinct reflections reach 1% of the strongest for X-rays. These are the 150 strongest. Reflections that overlap are listed apart.

| h k l | d (Å) | 2θ (°) | Equivalents | X-ray F (electrons) | X-ray strength (strongest = 100) |
| --- | --- | --- | --- | --- | --- |
| 0 0 1 | 9.0148 | 9.80 | 2 | 17.1 | 1.2 |
| 0 1 0 | 6.0985 | 14.51 | 2 | 166.6 | 51.7 |
| 1 0 0 | 5.6492 | 15.67 | 2 | 114.6 | 20.9 |
| 1 −1 0 | 5.6405 | 15.70 | 2 | 148.4 | 35.0 |
| 1 0 −1 | 5.5480 | 15.96 | 2 | 71.0 | 7.7 |
| 1 −1 1 | 4.8226 | 18.38 | 2 | 71.0 | 5.8 |
| −1 1 1 | 4.7418 | 18.70 | 2 | 175.4 | 34.1 |
| 0 0 2 | 4.5074 | 19.68 | 2 | 102.8 | 10.5 |
| 0 1 1 | 4.4244 | 20.05 | 2 | 314.8 | 95.2 |
| 0 1 −2 | 4.3715 | 20.30 | 2 | 44.2 | 1.8 |
| 1 1 −1 | 3.6692 | 24.24 | 2 | 77.7 | 3.9 |
| 1 −1 2 | 3.5539 | 25.04 | 2 | 54.4 | 1.8 |
| 1 1 0 | 3.4297 | 25.96 | 2 | 153.9 | 13.3 |
| 1 −2 0 | 3.4239 | 26.00 | 2 | 94.8 | 5.0 |
| 0 2 −1 | 3.2262 | 27.63 | 2 | 93.2 | 4.3 |
| −2 1 1 | 3.1538 | 28.27 | 2 | 462.6 | 100.0 |
| 0 1 −3 | 3.1317 | 28.48 | 2 | 456.6 | 96.0 |
| 1 0 2 | 3.1180 | 28.61 | 2 | 66.2 | 2.0 |
| 0 2 0 | 3.0492 | 29.27 | 2 | 239.4 | 24.9 |
| 1 0 −3 | 3.0341 | 29.41 | 2 | 149.8 | 9.6 |
| 0 2 −2 | 3.0260 | 29.50 | 2 | 360.7 | 55.5 |
| 1 −2 2 | 3.0252 | 29.50 | 2 | 133.2 | 7.6 |
| −1 2 1 | 3.0118 | 29.64 | 2 | 168.1 | 11.9 |
| 0 0 3 | 3.0049 | 29.71 | 2 | 191.8 | 15.5 |
| 2 0 −1 | 2.9445 | 30.33 | 2 | 173.3 | 12.1 |
| 1 1 1 | 2.8824 | 31.00 | 2 | 294.9 | 33.4 |
| 2 −1 1 | 2.8705 | 31.13 | 2 | 66.5 | 1.7 |
| 2 0 0 | 2.8246 | 31.65 | 2 | 336.7 | 41.6 |
| 2 −2 0 | 2.8203 | 31.70 | 2 | 69.8 | 1.8 |
| 1 1 −3 | 2.8101 | 31.82 | 2 | 115.5 | 4.8 |
| −2 1 2 | 2.8056 | 31.87 | 2 | 82.1 | 2.4 |
| 2 0 −2 | 2.7740 | 32.24 | 2 | 58.0 | 1.2 |
| 2 −2 1 | 2.7061 | 33.08 | 2 | 110.6 | 4.1 |
| −2 2 1 | 2.6773 | 33.44 | 2 | 125.8 | 5.2 |
| 1 −1 3 | 2.6730 | 33.50 | 2 | 145.8 | 6.9 |
| 0 2 −3 | 2.6086 | 34.35 | 2 | 127.5 | 5.0 |
| 1 −2 3 | 2.5145 | 35.68 | 2 | 143.3 | 5.8 |
| −1 2 2 | 2.5017 | 35.87 | 2 | 237.4 | 15.8 |
| 2 −1 2 | 2.4348 | 36.89 | 2 | 167.2 | 7.3 |
| 1 2 −2 | 2.4124 | 37.24 | 2 | 186.1 | 8.9 |
| 2 −2 2 | 2.4113 | 37.26 | 2 | 400.6 | 41.3 |
| 0 1 3 | 2.4021 | 37.41 | 2 | 209.8 | 11.2 |
| 1 0 3 | 2.3868 | 37.66 | 2 | 147.3 | 5.4 |
| −2 2 2 | 2.3709 | 37.92 | 2 | 226.4 | 12.7 |
| −2 1 3 | 2.3692 | 37.95 | 2 | 105.5 | 2.7 |
| 1 −3 1 | 2.3522 | 38.23 | 2 | 159.9 | 6.2 |
| 1 0 −4 | 2.3337 | 38.55 | 2 | 169.8 | 6.9 |
| 2 1 −1 | 2.3317 | 38.58 | 2 | 164.6 | 6.5 |
| 1 1 −4 | 2.2958 | 39.21 | 2 | 68.6 | 1.1 |
| 1 2 0 | 2.2794 | 39.50 | 2 | 107.6 | 2.6 |
| 1 −3 0 | 2.2765 | 39.55 | 2 | 115.9 | 3.0 |
| 1 −3 2 | 2.2755 | 39.57 | 2 | 127.6 | 3.7 |
| 0 0 4 | 2.2537 | 39.97 | 2 | 214.7 | 10.1 |
| 1 2 −3 | 2.2449 | 40.13 | 2 | 133.8 | 3.9 |
| 0 2 2 | 2.2122 | 40.75 | 2 | 217.5 | 10.0 |
| 2 −3 1 | 2.2058 | 40.88 | 2 | 286.7 | 17.2 |
| 2 1 0 | 2.2043 | 40.91 | 2 | 75.7 | 1.2 |
| 2 −3 0 | 2.2002 | 40.99 | 2 | 118.3 | 2.9 |
| 0 2 −4 | 2.1858 | 41.27 | 2 | 92.3 | 1.7 |
| 2 1 −3 | 2.1618 | 41.75 | 2 | 325.8 | 21.2 |
| 0 3 −1 | 2.1387 | 42.22 | 2 | 262.2 | 13.4 |
| 2 0 2 | 2.1361 | 42.28 | 2 | 159.8 | 5.0 |
| −1 1 4 | 2.0794 | 43.49 | 2 | 129.4 | 3.1 |
| −3 2 1 | 2.0786 | 43.50 | 2 | 170.4 | 5.3 |
| 1 −2 4 | 2.0776 | 43.53 | 2 | 94.8 | 1.6 |
| −2 3 1 | 2.0750 | 43.58 | 2 | 204.3 | 7.6 |
| 2 0 −4 | 2.0716 | 43.66 | 2 | 361.5 | 23.6 |
| −1 2 3 | 2.0675 | 43.75 | 2 | 152.4 | 4.2 |
| 2 −1 3 | 2.0386 | 44.40 | 2 | 233.7 | 9.5 |
| 0 3 −3 | 2.0173 | 44.90 | 2 | 150.6 | 3.8 |
| 2 1 1 | 1.9908 | 45.53 | 2 | 192.9 | 6.1 |
| −2 1 4 | 1.9847 | 45.68 | 2 | 148.8 | 3.6 |
| −3 2 2 | 1.9661 | 46.13 | 2 | 147.9 | 3.5 |
| 3 0 −1 | 1.9579 | 46.34 | 2 | 96.2 | 1.5 |
| 2 1 −4 | 1.9392 | 46.81 | 2 | 154.2 | 3.7 |
| 1 0 4 | 1.9145 | 47.45 | 2 | 274.9 | 11.3 |
| 0 1 −5 | 1.9067 | 47.66 | 2 | 112.5 | 1.9 |
| 3 0 0 | 1.8831 | 48.29 | 2 | 223.4 | 7.2 |
| 1 0 −5 | 1.8791 | 48.40 | 2 | 92.1 | 1.2 |
| 0 2 3 | 1.8581 | 48.98 | 2 | 107.7 | 1.6 |
| 0 3 1 | 1.8571 | 49.01 | 2 | 95.4 | 1.3 |
| 3 −3 1 | 1.8475 | 49.28 | 2 | 106.5 | 1.6 |
| 0 3 −4 | 1.8374 | 49.57 | 2 | 100.5 | 1.4 |
| 0 2 −5 | 1.8372 | 49.58 | 2 | 95.2 | 1.2 |
| 2 2 −2 | 1.8346 | 49.65 | 2 | 260.3 | 9.1 |
| 1 2 2 | 1.7916 | 50.93 | 2 | 224.6 | 6.4 |
| 2 −2 4 | 1.7770 | 51.38 | 2 | 109.2 | 1.5 |
| 1 3 −1 | 1.7700 | 51.60 | 2 | 220.1 | 6.0 |
| 2 1 2 | 1.7584 | 51.96 | 2 | 108.9 | 1.4 |
| 1 3 −3 | 1.7569 | 52.01 | 2 | 104.2 | 1.3 |
| 3 −3 2 | 1.7470 | 52.33 | 2 | 142.5 | 2.4 |
| −2 2 4 | 1.7447 | 52.40 | 2 | 201.3 | 4.8 |
| 1 −4 1 | 1.7401 | 52.55 | 2 | 124.5 | 1.8 |
| −3 3 2 | 1.7238 | 53.09 | 2 | 119.4 | 1.7 |
| 2 −1 4 | 1.7221 | 53.14 | 2 | 96.4 | 1.1 |
| −3 1 4 | 1.7171 | 53.31 | 2 | 168.1 | 3.2 |
| 2 −4 2 | 1.7152 | 53.37 | 2 | 154.9 | 2.7 |
| 2 2 0 | 1.7148 | 53.38 | 2 | 103.0 | 1.2 |
| 2 −4 0 | 1.7119 | 53.48 | 2 | 188.2 | 4.0 |
| 2 1 −5 | 1.7088 | 53.59 | 2 | 107.9 | 1.3 |
| −1 1 5 | 1.7081 | 53.61 | 2 | 219.1 | 5.4 |
| 2 −3 4 | 1.6903 | 54.22 | 2 | 129.6 | 1.9 |
| 1 3 0 | 1.6814 | 54.53 | 2 | 149.1 | 2.4 |
| −2 1 5 | 1.6802 | 54.57 | 2 | 159.3 | 2.8 |
| 1 −4 0 | 1.6798 | 54.59 | 2 | 211.3 | 4.9 |
| 3 1 −1 | 1.6754 | 54.74 | 2 | 134.7 | 2.0 |
| −2 3 3 | 1.6726 | 54.84 | 2 | 171.0 | 3.1 |
| 3 1 −3 | 1.6575 | 55.39 | 2 | 155.0 | 2.5 |
| 0 3 −5 | 1.6412 | 55.99 | 2 | 269.4 | 7.5 |
| 2 −4 3 | 1.6304 | 56.39 | 2 | 113.9 | 1.3 |
| −1 3 3 | 1.6281 | 56.48 | 2 | 199.1 | 4.0 |
| 1 −3 5 | 1.6265 | 56.53 | 2 | 122.1 | 1.5 |
| 3 −4 1 | 1.6035 | 57.42 | 2 | 107.2 | 1.1 |
| 0 1 5 | 1.5932 | 57.83 | 2 | 145.1 | 2.0 |
| 0 1 −6 | 1.5840 | 58.19 | 2 | 127.0 | 1.5 |
| −3 3 3 | 1.5806 | 58.33 | 2 | 121.2 | 1.4 |
| −4 1 1 | 1.5798 | 58.36 | 2 | 262.0 | 6.4 |
| −4 2 2 | 1.5769 | 58.48 | 2 | 260.5 | 6.3 |
| −1 4 1 | 1.5751 | 58.56 | 2 | 174.4 | 2.8 |
| 3 −1 3 | 1.5734 | 58.63 | 2 | 237.1 | 5.2 |
| −4 1 2 | 1.5716 | 58.70 | 2 | 150.3 | 2.1 |
| 0 2 −6 | 1.5658 | 58.94 | 2 | 282.8 | 7.3 |
| 1 2 3 | 1.5655 | 58.95 | 2 | 151.6 | 2.1 |
| 2 0 4 | 1.5590 | 59.22 | 2 | 129.1 | 1.5 |
| −3 4 1 | 1.5483 | 59.67 | 2 | 168.3 | 2.5 |
| 4 −3 0 | 1.5396 | 60.04 | 2 | 147.7 | 1.9 |
| 2 −2 5 | 1.5322 | 60.36 | 2 | 127.3 | 1.4 |
| 4 −2 1 | 1.5291 | 60.50 | 2 | 128.6 | 1.4 |
| −3 1 5 | 1.5279 | 60.55 | 2 | 129.6 | 1.4 |
| 0 4 −4 | 1.5130 | 61.21 | 2 | 262.9 | 5.8 |
| 2 −4 4 | 1.5126 | 61.23 | 2 | 254.7 | 5.4 |
| 0 0 6 | 1.5025 | 61.69 | 2 | 166.6 | 2.3 |
| 4 −3 1 | 1.5023 | 61.69 | 2 | 250.7 | 5.2 |
| 3 1 1 | 1.4958 | 61.99 | 2 | 206.8 | 3.5 |
| 2 −3 5 | 1.4951 | 62.02 | 2 | 244.6 | 4.9 |
| 1 −2 6 | 1.4866 | 62.42 | 2 | 116.3 | 1.1 |
| 3 2 −2 | 1.4358 | 64.89 | 2 | 169.3 | 2.1 |
| 4 −2 2 | 1.4353 | 64.92 | 2 | 201.5 | 3.0 |
| −1 3 4 | 1.4316 | 65.10 | 2 | 153.6 | 1.7 |
| −3 3 4 | 1.4306 | 65.16 | 2 | 178.9 | 2.3 |
| 4 0 0 | 1.4123 | 66.11 | 2 | 136.4 | 1.3 |
| 4 −4 0 | 1.4101 | 66.22 | 2 | 184.7 | 2.4 |
| −4 3 3 | 1.4061 | 66.44 | 2 | 151.3 | 1.6 |
| 2 2 −6 | 1.4050 | 66.49 | 2 | 232.2 | 3.8 |
| 1 1 5 | 1.4032 | 66.59 | 2 | 186.9 | 2.4 |
| 4 0 −4 | 1.3870 | 67.47 | 2 | 233.5 | 3.7 |
| 2 −5 3 | 1.3750 | 68.14 | 2 | 191.2 | 2.4 |
| 1 4 −4 | 1.3726 | 68.27 | 2 | 142.2 | 1.3 |
| 1 −5 3 | 1.3666 | 68.62 | 2 | 155.6 | 1.6 |
| 2 3 −5 | 1.3535 | 69.38 | 2 | 248.3 | 4.0 |

### Limits

As a test, six supercells were drawn from the harmonic phonons' own distribution of displacements, with zero-point motion. This is the rms force that the harmonic constants miss in them, as a share of the whole, at the first of 100, 300 and 600 K where it passes 40%. A large share need not shift an element's mean frequency much.

| T (K) | All atoms of S7 | K | As | Po |
| --- | --- | --- | --- | --- |
| 300 | 41% | 42% | 26% | 47% |

Texture, absorption, anomalous scattering and diffuse scattering are left out. No thermal expansion could be calculated for S7, so its cell is the static one, and a warm sample's lines would shift. With the force constants interpolated between the supercell's own wave vectors, S7 has imaginary modes down to 0.47i THz, which are left out of any sum that meets them. At q = (1/2, 0, 0) in the conventional cell's reciprocal axes, interpolation gives 0.47i THz, and a supercell that holds that wave vector gives 0.14 THz. So that mode is an artefact of the interpolation. False softness tends to overstate the atoms' thermal motion, and makes other values that hang on the lowest modes less sure. In S7 41% of the rms force at 300 K isn't harmonic, so its values at that temperature and above are rough. No separate long-range electric term is added to the phonons, so the splitting of longitudinal from transverse optical modes is missing at Γ and rough near it. No neutron scattering length is tabulated for Po in pymatgen, so there is no neutron pattern.

## Local structure and the atoms' vibrations of polymorph S7

The potential here is PET-MAD (pet-mad-s v1.6.0), an open one that learned r²SCAN and covers these elements. It has no spin–orbit coupling, and no bar covers that. Po is given a mass of 208.98, and the heat and damage of radioactive decay are left out.

Total scattering and X-ray absorption fine structure see distances between atoms, blurred by vibration. Neighbours tend to move together, so the blur is less than their separate motions would give. For two atoms joined by the unit vector d, the mean square relative displacement is σ² = d·U₁·d + d·U₂·d − 2⟨(d·u₁)(d·u₂)⟩, where U is an atom's own mean square displacement and the last term is summed over all the phonons with their phases.

### Polymorph S7

The phonons are PET-MAD's, from a supercell of 120 atoms and a mesh of 14×12×8 wave vectors. Distances are those of its static structure, with no thermal expansion.

#### Near contacts

Each row is a set of contacts that symmetry makes equal, in the first shell of its two elements. Two elements are listed if their shortest distance is within 1.25 times the larger of their nearest-neighbour distances. A shell ends at the widest gap in their distances that begins within 1.35 times the shortest. σ² is in Å². The last column is the share of the two atoms' separate motion at 300 K that their moving together removes.

| Pair | Length (Å) | In the primitive cell | σ² at 20 K | σ² at 100 K | σ² at 200 K | σ² at 300 K | σ² at 450 K | σ² at 600 K | Correlation |
| --- | --- | --- | --- | --- | --- | --- | --- | --- | --- |
| K–As | 3.640 | 1 | 0.0073 | 0.0169 | 0.0316 | 0.0468 | 0.0697 | 0.0928 | 34% |
| K–As | 3.640 | 1 | 0.0072 | 0.0168 | 0.0314 | 0.0464 | 0.0692 | 0.0921 | 34% |
| K–Po | 3.570 | 1 | 0.0053 | 0.0096 | 0.0175 | 0.0257 | 0.0383 | 0.0509 | 67% |
| K–Po | 3.575 | 1 | 0.0055 | 0.0102 | 0.0187 | 0.0275 | 0.0409 | 0.0544 | 66% |
| K–Po | 3.581 | 1 | 0.0052 | 0.0099 | 0.0181 | 0.0266 | 0.0396 | 0.0526 | 68% |
| K–Po | 3.605 | 1 | 0.0055 | 0.0108 | 0.0198 | 0.0292 | 0.0434 | 0.0578 | 67% |
| K–Po | 3.638 | 1 | 0.0059 | 0.0117 | 0.0217 | 0.0320 | 0.0477 | 0.0634 | 68% |
| K–Po | 3.647 | 1 | 0.0062 | 0.0136 | 0.0254 | 0.0376 | 0.0561 | 0.0747 | 66% |
| K–Po | 3.652 | 1 | 0.0061 | 0.0123 | 0.0228 | 0.0336 | 0.0501 | 0.0667 | 69% |
| K–Po | 3.657 | 1 | 0.0064 | 0.0143 | 0.0268 | 0.0397 | 0.0593 | 0.0788 | 62% |
| K–Po | 3.671 | 1 | 0.0066 | 0.0149 | 0.0281 | 0.0417 | 0.0622 | 0.0827 | 57% |
| K–Po | 3.692 | 1 | 0.0071 | 0.0168 | 0.0317 | 0.0471 | 0.0703 | 0.0936 | 53% |
| K–Po | 3.821 | 1 | 0.0065 | 0.0149 | 0.0280 | 0.0415 | 0.0618 | 0.0823 | 49% |
| K–Po | 3.832 | 1 | 0.0064 | 0.0145 | 0.0273 | 0.0405 | 0.0604 | 0.0804 | 47% |
| As–As | 2.446 | 1 | 0.0021 | 0.0023 | 0.0033 | 0.0045 | 0.0065 | 0.0085 | 93% |
| Po–As | 2.725 | 1 | 0.0019 | 0.0024 | 0.0037 | 0.0053 | 0.0077 | 0.0102 | 93% |
| Po–As | 2.725 | 1 | 0.0019 | 0.0024 | 0.0037 | 0.0053 | 0.0078 | 0.0103 | 93% |
| Po–As | 2.800 | 1 | 0.0023 | 0.0032 | 0.0053 | 0.0077 | 0.0113 | 0.0150 | 83% |
| Po–As | 2.807 | 1 | 0.0023 | 0.0033 | 0.0055 | 0.0080 | 0.0117 | 0.0156 | 82% |
| Po–Po | 3.190 | 1 | 0.0023 | 0.0050 | 0.0094 | 0.0140 | 0.0209 | 0.0278 | 78% |
| Po–Po | 3.262 | 1 | 0.0039 | 0.0121 | 0.0236 | 0.0353 | 0.0528 | 0.0703 | 37% |
| Po–Po | 3.290 | 1 | 0.0033 | 0.0094 | 0.0182 | 0.0271 | 0.0406 | 0.0541 | 57% |
| Po–Po | 3.293 | 1 | 0.0033 | 0.0093 | 0.0181 | 0.0270 | 0.0404 | 0.0539 | 58% |
| Po–Po | 3.295 | 1 | 0.0032 | 0.0090 | 0.0174 | 0.0259 | 0.0388 | 0.0516 | 59% |
| Po–Po | 3.304 | 1 | 0.0035 | 0.0099 | 0.0193 | 0.0288 | 0.0430 | 0.0573 | 58% |
| Po–Po | 3.329 | 1 | 0.0035 | 0.0104 | 0.0202 | 0.0301 | 0.0450 | 0.0600 | 52% |
| Po–Po | 3.345 | 1 | 0.0035 | 0.0104 | 0.0202 | 0.0302 | 0.0452 | 0.0602 | 51% |
| Po–Po | 3.550 | 1 | 0.0028 | 0.0074 | 0.0143 | 0.0213 | 0.0318 | 0.0423 | 48% |

Where a shell is narrow, a measurement sees its thermal σ² and the static variance of its lengths added together. By kind, and split at any gap of over 0.2 Å, these are:

| Pair | Contacts in the primitive cell | Mean length (Å) | Static variance (Å²) | Thermal σ² at 20 K (Å²) | At 300 K | Range of lengths (Å) | Range of σ² at 300 K |
| --- | --- | --- | --- | --- | --- | --- | --- |
| K–As | 2 | 3.640 | 0.0000 | 0.0073 | 0.0466 | 3.640 to 3.640 | 0.0464 to 0.0468 |
| K–Po | 12 | 3.662 | 0.0068 | 0.0061 | 0.0352 | 3.570 to 3.832 | 0.0257 to 0.0471 |
| As–As | 1 | 2.446 | 0.0000 | 0.0021 | 0.0045 | 2.446 to 2.446 | 0.0045 to 0.0045 |
| Po–As | 4 | 2.764 | 0.0015 | 0.0021 | 0.0066 | 2.725 to 2.807 | 0.0053 to 0.0080 |
| Po–Po from 3.19 Å | 8 | 3.288 | 0.0019 | 0.0033 | 0.0273 | 3.190 to 3.345 | 0.0140 to 0.0353 |
| Po–Po from 3.55 Å | 1 | 3.550 | 0.0000 | 0.0028 | 0.0213 | 3.550 to 3.550 | 0.0213 to 0.0213 |

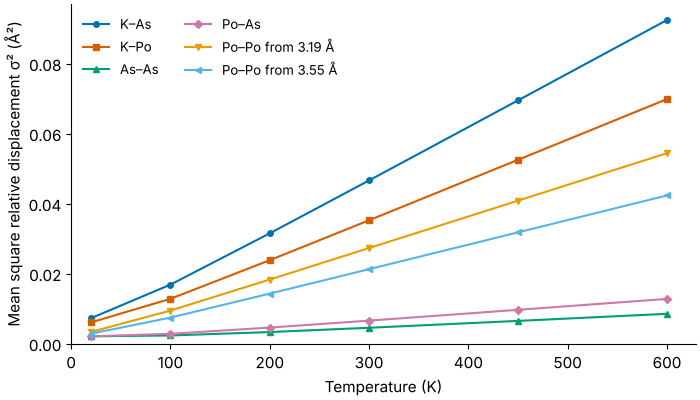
The mean σ² of each kind of near contact in S7. A stiff bond has a small value that rises slowly.

#### Pair distribution

Every pair within 13.5 Å adds a Gaussian of variance σ² at its distance. With ρᵢⱼ(r) the pairs of two elements per Å and per atom, each counted from both of its atoms, ρ the atoms per Å³ and w an element's weight, G(r) = Σ wᵢ·wⱼ·ρᵢⱼ(r)/(⟨w⟩²·r) − 4πr·ρ. Here ρ = 1/39.330. For X-rays w is taken as the atomic number. At 300 K, in 1/Å²:

| r (Å) | X-rays |
| --- | --- |
| 1.20 | −0.38 |
| 1.30 | −0.42 |
| 1.40 | −0.45 |
| 1.50 | −0.48 |
| 1.60 | −0.51 |
| 1.70 | −0.54 |
| 1.80 | −0.58 |
| 1.90 | −0.61 |
| 2.00 | −0.64 |
| 2.10 | −0.67 |
| 2.20 | −0.70 |
| 2.30 | −0.72 |
| 2.40 | −0.65 |
| 2.50 | −0.69 |
| 2.60 | −0.64 |
| 2.70 | −0.03 |
| 2.80 | −0.03 |
| 2.90 | −0.47 |
| 3.00 | −0.36 |
| 3.10 | 0.33 |
| 3.20 | 1.06 |
| 3.30 | 1.30 |
| 3.40 | 1.07 |
| 3.50 | 0.72 |
| 3.60 | 0.41 |
| 3.70 | 0.13 |
| 3.80 | −0.13 |
| 3.90 | −0.33 |
| 4.00 | −0.45 |
| 4.10 | −0.45 |
| 4.20 | −0.24 |
| 4.30 | 0.13 |
| 4.40 | 0.45 |
| 4.50 | 0.53 |
| 4.60 | 0.38 |
| 4.70 | 0.12 |
| 4.80 | −0.17 |
| 4.90 | −0.42 |
| 5.00 | −0.59 |
| 5.10 | −0.66 |
| 5.20 | −0.64 |
| 5.30 | −0.53 |
| 5.40 | −0.41 |
| 5.50 | −0.32 |
| 5.60 | −0.33 |
| 5.70 | −0.44 |
| 5.80 | −0.61 |
| 5.90 | −0.71 |
| 6.00 | −0.67 |
| 6.10 | −0.47 |
| 6.20 | −0.09 |
| 6.30 | 0.47 |
| 6.40 | 0.99 |
| 6.50 | 1.12 |
| 6.60 | 0.84 |
| 6.70 | 0.46 |
| 6.80 | 0.34 |
| 6.90 | 0.56 |
| 7.00 | 0.97 |
| 7.10 | 1.31 |
| 7.20 | 1.43 |
| 7.30 | 1.31 |
| 7.40 | 1.03 |
| 7.50 | 0.65 |
| 7.60 | 0.25 |
| 7.70 | −0.14 |
| 7.80 | −0.46 |
| 7.90 | −0.70 |
| 8.00 | −0.84 |

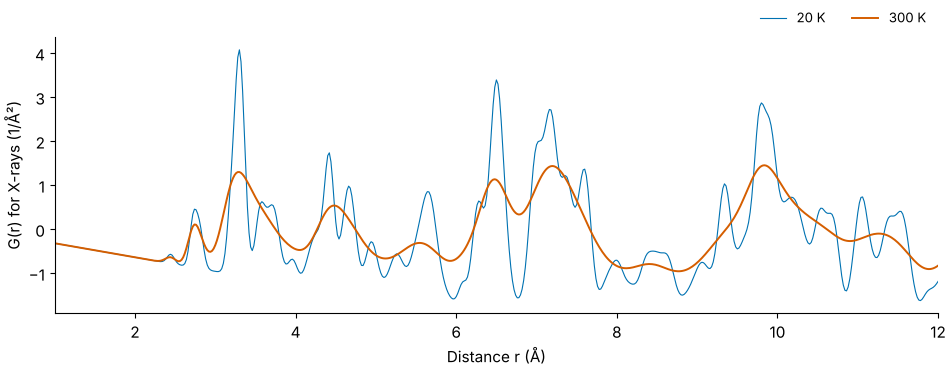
The reduced pair distribution function of S7 at 20 and 300 K, weighted for X-rays. The peaks' widths come from harmonic vibration alone, with no instrument's blur.

#### Kinetic energies and isotopes

An atom's kinetic energy K is half of its share of every mode's energy, and its mean force constant is its mass times its mean square angular frequency. K exceeds the classical 3kT/2 by an amount that, when hot, goes as the force constant over the mass, so among one element's sites the stiffest draws the heavy isotopes most. Modes too soft to count elsewhere are given their classical energy here. For a nominal isotope one unit heavier than the element's mean mass m, whether or not it has one, ln β = (K/kT − 3/2)/(m + 1), to first order in the mass. For the first site below at 300 K that is (39.426/25.852 − 1.5)/(39.10 + 1) = 0.63×10⁻³. Between two phases at equilibrium the difference of their 1000 ln β is the vibrational part of the fractionation, per thousand. In the heaviest elements the nucleus's size matters more.

| Element | Atoms | Nearest neighbour (Å) | K at 20 K (meV) | K at 300 K | K at 600 K | Force constant (N/m) | 1000 ln β at 300 K | At 600 K |
| --- | --- | --- | --- | --- | --- | --- | --- | --- |
| K | 1 | 3.575 | 8.330 | 39.426 | 77.881 | 20 | 0.63 | 0.16 |
| K | 1 | 3.570 | 8.387 | 39.438 | 77.887 | 21 | 0.64 | 0.16 |
| As | 1 | 2.446 | 12.579 | 40.382 | 78.366 | 97 | 0.82 | 0.21 |
| As | 1 | 2.446 | 12.648 | 40.398 | 78.374 | 97 | 0.83 | 0.21 |
| Po | 1 | 2.725 | 5.968 | 39.150 | 77.743 | 62 | not calculated | not calculated |
| Po | 1 | 2.725 | 5.991 | 39.153 | 77.744 | 62 | not calculated | not calculated |
| Po | 1 | 3.262 | 4.986 | 38.986 | 77.660 | 35 | not calculated | not calculated |
| Po | 1 | 2.807 | 5.580 | 39.072 | 77.704 | 49 | not calculated | not calculated |
| Po | 1 | 2.800 | 5.513 | 39.068 | 77.701 | 48 | not calculated | not calculated |
| Po | 1 | 3.262 | 5.015 | 38.991 | 77.662 | 35 | not calculated | not calculated |

### Limits

As a test, six supercells were drawn from the harmonic phonons' own distribution of displacements, with zero-point motion. This is the rms force that the harmonic constants miss in them, as a share of the whole, at the first of 100, 300 and 600 K where it passes 40%. A large share need not shift an element's mean frequency much.

| T (K) | All atoms of S7 | K | As | Po |
| --- | --- | --- | --- | --- |
| 300 | 41% | 42% | 26% | 47% |

The motion is harmonic, so the peaks are symmetric. These values have no error bar of their own. With the force constants interpolated between the supercell's own wave vectors, S7 has imaginary modes down to 0.47i THz, which are left out of any sum that meets them. At q = (1/2, 0, 0) in the conventional cell's reciprocal axes, interpolation gives 0.47i THz, and a supercell that holds that wave vector gives 0.14 THz. So that mode is an artefact of the interpolation. False softness tends to overstate the atoms' thermal motion, and makes other values that hang on the lowest modes less sure. In S7 41% of the rms force at 300 K isn't harmonic, so its values at that temperature and above are rough. No separate long-range electric term is added to the phonons, so the splitting of longitudinal from transverse optical modes is missing at Γ and rough near it. No neutron scattering length is tabulated for Po in pymatgen, so no G(r) is given for neutrons.
